# Simulated properties of Al3Co2Cu9B2P2Cl36, polymorph S2779

The nominal charges in Al3Co2Cu9B2P2Cl36 are Al +3, Co +3, Cu +1, B +3, P +3 and Cl -1. A structure search gave the polymorphs and their orderings their names. “The learned potential” is the interatomic potential of that search. Our DFT code, like VASP, is a plane-wave DFT code. r²SCAN+EpsX is a hybrid whose share of exact exchange is set by the crystal's calculated ε∞. These logs supplement a report on the compound, whose other calculations supply the inputs that aren't derived here.

S2779, an ordered state, as relaxed in r²SCAN+rVV10 with no U, in fractional coordinates:
P1; a 7.021, b 9.239, c 20.131, α 87.2, β 87.7, γ 78.8
Al 0.925 0.739 0.182
Al 0.867 0.371 0.953
Al 0.418 0.423 0.529
Co 0.983 0.721 0.546
Co 0.357 0.415 0.818
Cu 0.261 0.049 0.710
Cu 0.912 0.050 0.114
Cu 0.771 0.087 0.621
Cu 0.743 0.050 0.793
Cu 0.567 0.740 0.889
Cu 0.511 0.750 0.686
Cu 0.027 0.746 0.814
Cu 0.628 0.651 0.412
Cu 0.847 0.425 0.708
B 0.961 0.240 0.308
B 0.469 0.454 0.197
P 0.249 0.000 0.992
P 0.435 0.851 0.385
Cl 0.508 0.984 0.633
Cl 0.314 0.116 0.070
Cl 0.465 0.958 0.297
Cl 0.528 0.968 0.942
Cl 0.418 0.166 0.784
Cl 0.131 0.291 0.357
Cl 0.472 0.265 0.198
Cl 0.695 0.331 0.569
Cl 0.690 0.318 0.875
Cl 0.266 0.794 0.034
Cl 0.152 0.836 0.384
Cl 0.184 0.821 0.710
Cl 0.825 0.642 0.636
Cl 0.693 0.883 0.128
Cl 0.845 0.660 0.279
Cl 0.784 0.605 0.967
Cl 0.685 0.806 0.787
Cl 0.435 0.006 0.453
Cl 0.106 0.906 0.191
Cl 0.962 0.965 0.541
Cl 0.988 0.967 0.863
Cl 0.571 0.540 0.131
Cl 0.472 0.446 0.423
Cl 0.515 0.495 0.723
Cl 0.204 0.301 0.559
Cl 0.060 0.563 0.122
Cl 0.966 0.280 0.223
Cl 0.172 0.317 0.927
Cl 0.039 0.503 0.782
Cl 0.910 0.595 0.461
Cl 0.370 0.555 0.265
Cl 0.326 0.653 0.558
Cl 0.310 0.634 0.877
Cl 0.799 0.238 0.040
Cl 0.782 0.154 0.344
Cl 0.926 0.173 0.708
Al has 4 Cl at 2.10–2.20 Å; Co has 4 or 6 Cl at 2.23–2.71 Å; Cu has 2 to 5 Cl at 2.20–2.53 Å; B has 3 Cl at 1.73–1.74 Å; P has 3 Cl at 2.01–2.14 Å; Cu–P contacts of 2.13 Å.
By those neighbours, no two Al share an anion; no two Co share an anion; the Cu polyhedra share corners and edges with one another and form isolated groups and sheets; no two B share an anion; no two P share an anion. All the bonds between cations and anions together form isolated groups and sheets.

A calculation below may use another cell or other axes, or relax the structure again.

## Magnetism of Al3Co2Cu9B2P2Cl36, polymorph S2779

These runs look for the magnetic ground state. They fix a Hubbard U, try several fillings of the open shells, and go on to compare spin orders where there are any to compare.

Starting structure, polymorph S2779, as r²SCAN+rVV10 relaxed it
atoms  volume (Å³ an atom)
54     23.683

Our DFT code, linear response in r²SCAN+U, polymorph S2779, in a first state, with U in = Co 4.0 eV, Cu 4.0 eV, cell repeated 1×1×1
Crystal: 54 atoms, lattice volume = 1278.901 Å³
Co (atom 43 and its equivalents): n₀ = 7.2510, χ₀ = -0.0875 eV⁻¹, χ = -0.0637 eV⁻¹, U = 4.254 eV
Co (atom 44 and its equivalents): n₀ = 7.2390, χ₀ = -0.0817 eV⁻¹, χ = -0.0605 eV⁻¹, U = 4.292 eV
Cu (atom 45 and its equivalents): n₀ = 9.8013, χ₀ = -0.3385 eV⁻¹, χ = -0.0957 eV⁻¹, U = 6.033 eV
Cu (atom 46 and its equivalents): n₀ = 9.9220, χ₀ = -0.0181 eV⁻¹, χ = -0.0145 eV⁻¹, U = 13.854 eV
Cu (atom 47 and its equivalents): n₀ = 9.8371, χ₀ = -0.1624 eV⁻¹, χ = -0.0672 eV⁻¹, U = 7.076 eV
Cu (atom 48 and its equivalents): n₀ = 9.8415, χ₀ = -0.2777 eV⁻¹, χ = -0.0858 eV⁻¹, U = 7.345 eV
Cu (atom 49 and its equivalents): n₀ = 9.9021, χ₀ = -0.0397 eV⁻¹, χ = -0.0267 eV⁻¹, U = 12.108 eV
Cu (atom 50 and its equivalents): n₀ = 9.6394, χ₀ = -0.5522 eV⁻¹, χ = -0.1176 eV⁻¹, U = 5.343 eV
(the other sites' lines are left out, though they count in each element's mean)

Our DFT code, linear response in r²SCAN+U, polymorph S2779, in the lowest state of the search below, with U in = Co 4.27 eV, Cu 4.0 eV, cell repeated 1×1×1
Crystal: 54 atoms, lattice volume = 1278.901 Å³
Co (atom 43 and its equivalents): n₀ = 7.2435, χ₀ = -0.0837 eV⁻¹, χ = -0.0618 eV⁻¹, U = 4.235 eV
Co (atom 44 and its equivalents): n₀ = 7.2320, χ₀ = -0.0782 eV⁻¹, χ = -0.0586 eV⁻¹, U = 4.267 eV
Cu (atom 45 and its equivalents): n₀ = 9.8013, χ₀ = -0.3382 eV⁻¹, χ = -0.0956 eV⁻¹, U = 6.039 eV
Cu (atom 46 and its equivalents): n₀ = 9.9220, χ₀ = -0.0181 eV⁻¹, χ = -0.0144 eV⁻¹, U = 13.858 eV
Cu (atom 47 and its equivalents): n₀ = 9.8370, χ₀ = -0.1627 eV⁻¹, χ = -0.0673 eV⁻¹, U = 7.076 eV
Cu (atom 48 and its equivalents): n₀ = 9.8416, χ₀ = -0.2771 eV⁻¹, χ = -0.0858 eV⁻¹, U = 7.347 eV
Cu (atom 49 and its equivalents): n₀ = 9.9022, χ₀ = -0.0397 eV⁻¹, χ = -0.0267 eV⁻¹, U = 12.110 eV
Cu (atom 50 and its equivalents): n₀ = 9.6395, χ₀ = -0.5520 eV⁻¹, χ = -0.1176 eV⁻¹, U = 5.345 eV
(the other sites' lines are left out, though they count in each element's mean)

U by element, polymorph S2779. The U used comes from the state before the last search, as the mean over that element's sites, and the last column is how far it moves when recalculated in that search's lowest state
element  U used (eV)  from                           change (eV)
Co       4.27         linear response                -0.02
Cu       4.0          not calculated: a trial value  no usable value

Occupation-matrix control in r²SCAN+U, polymorph S2779, Co with 7 electrons: 12 of 12 starts converged (the shell has 10 high-spin fillings), and the lowest 10 are listed
start                            above lowest (eV an ion)  gap (eV)  moments (μB)
↑ z2 xz yz x2-y2 xy, ↓ yz xy     0.0000                    0.16      Cl |m| 0.00 to 0.10 Co +2.62,+2.68 Cu |m| 0.00 to 0.45
↑ z2 xz yz x2-y2 xy, ↓ xz xy     0.0000                    0.16      Cl |m| 0.00 to 0.10 Co +2.62,+2.68 Cu |m| 0.00 to 0.45
↑ z2 xz yz x2-y2 xy, ↓ xz yz     0.0000                    0.16      Cl |m| 0.00 to 0.10 Co +2.62,+2.68 Cu |m| 0.00 to 0.45
↑ z2 xz yz x2-y2 xy, ↓ x2-y2 xy  0.0000                    0.16      Cl |m| 0.00 to 0.10 Co +2.62,+2.68 Cu |m| 0.00 to 0.45
↑ z2 xz yz x2-y2 xy, ↓ z2 yz     0.0000                    0.16      Cl |m| 0.00 to 0.10 Co +2.62,+2.68 Cu |m| 0.00 to 0.45
↑ z2 xz yz x2-y2 xy, ↓ z2 xz     0.0000                    0.16      Cl |m| 0.00 to 0.10 Co +2.62,+2.68 Cu |m| 0.00 to 0.45
↑ z2 xz yz x2-y2 xy, ↓ z2 x2-y2  0.0079                    0.15      Cl |m| 0.00 to 0.10 Co +2.62,+2.68 Cu |m| 0.00 to 0.45
↑ z2 xz yz x2-y2 xy, ↓ z2 xy     0.0082                    0.24      Co +2.62,+2.68 Cu |m| 0.00 to 0.45
↑ z2 xz yz x2-y2 xy, ↓ xz x2-y2  0.0094                    0.22      Cl |m| 0.00 to 0.10 Co +2.62,+2.68 Cu |m| 0.00 to 0.45
↑ z2 xz yz x2-y2 xy, ↓ yz x2-y2  0.2864                    0.21      Cl |m| 0.00 to 0.10 Co +2.65,+2.68 Cu |m| 0.00 to 0.45

Occupation-matrix control in r²SCAN+U, polymorph S2779, Cu with 10 electrons: 1 of 1 starts converged (the shell has 1 high-spin filling), and the lowest 1 are listed
start                                     above lowest (eV an ion)  gap (eV)  moments (μB)
↑ z2 xz yz x2-y2 xy, ↓ z2 xz yz x2-y2 xy  0.0000                    0.16      Cl |m| 0.00 to 0.10 Co +2.62,+2.68 Cu |m| 0.00 to 0.45

U-ramping in r²SCAN+U, polymorph S2779
share of U  E (eV)         gap (eV)
0           -112457.15646  0.071
0.1         -112456.56168  0.126
0.2         -112456.06684  0.086
0.4         -112455.01966  0.152
0.6         -112454.07524  0.208
0.8         -112453.10831  0.206
1           -112452.28592  0.226

The routes to the ground state at that U, polymorph S2779. Each is named for its start, which the run is free to leave. The fillings tried have the nominal charge's count of electrons, or one within an electron of it. Where none of them beat the state that the search began with, an element's lowest filling is that state's
route                          E (eV)         gap (eV)  moments (μB)
lowest of all                  -112452.37743  0.157     Cl |m| 0.00 to 0.10 Co +2.62,+2.68 Cu |m| 0.00 to 0.45
each element's lowest filling  -112452.36685  0.147     Cl |m| 0.00 to 0.10 Co +2.62,+2.68 Cu |m| 0.00 to 0.45
Our code's search              -112452.37743  0.156     Cl |m| 0.00 to 0.10 Co +2.62,+2.68 Cu |m| 0.00 to 0.45
U-ramping                      -112452.28592  0.226     Cl |m| 0.00 to 0.10 Co +2.62,+2.68 Cu |m| 0.00 to 0.45

Unlike fillings after relaxation of the cell and atoms in r²SCAN+U+D4, polymorph S2779. The spin orders are calculated on filling 3
state      atoms  volume (Å³ an atom)  space group  E (eV)         gap (eV)  moments (μB)
filling 1  54     25.424               P1           -112457.45197  0.208     Co +2.63,+2.71 Cu |m| 0.00 to 0.54
filling 2  54     25.394               P1           -112455.50463  0.238     Co +0.94,+0.98 Cu |m| 0.00 to 0.53
filling 3  54     25.435               P1           -112457.4483   0.234     Co +2.63,+2.71 Cu |m| 0.00 to 0.54

The same in HSE06+D4, polymorph S2779
state      E (eV)         gap (eV)  moments (μB)
filling 1  -112249.57084  0.772     Co +2.59,+2.67 Cu |m| 0.00 to 0.63
filling 3  -112249.57242  0.805     Co +2.59,+2.67 Cu |m| 0.00 to 0.63
filling 2  -112247.57958  0.919     Co +0.91,+0.94 Cu |m| 0.00 to 0.63

The primitive cell to which the supercells and wavevectors below refer, and its spins, polymorph S2779
a =   6.9275  -0.0530  -0.0833  (Å; length 6.928)
b =   1.6908   9.0430  -0.3635  (Å; length 9.207)
c =   0.5236   0.3613  21.8730  (Å; length 21.882)
element  fractional position   moment (μB)
Co       0.9458 0.6957 0.5582  +2.63
Co       0.3314 0.4228 0.8211  +2.71
Cu       0.4840 0.7374 0.6905  -0.47
Cu       0.0022 0.7565 0.8134  +0.54

The order that is called the lowest from here on, polymorph S2779
ududdudu in 101/011/002
It lies 3.897 meV a primitive cell above ududdudu in 101/010/002, and is taken because a parallel start turned some spins over, so that the fit below places its supercell's energies.

The lowest order after its own relaxation in r²SCAN+U+D4, polymorph S2779. A supercell has its own k-mesh, so this energy doesn't compare with the primitive cell's
state         atoms  volume (Å³ an atom)  space group  E (eV)         gap (eV)  moments (μB)
lowest order  108    25.437               P1           -224914.91184  0.265     Co +2.63,-2.71,-2.63,+2.71 Cu |m| 0.00 to 0.53
runs in which some moments turned over or changed size, to under a third, and which so ended in another state than they started in: this one



Our DFT code, the lowest of the runs with spin–orbit coupling, polymorph S2779. Fully relativistic potentials give this energy a zero of its own.
r²SCAN+U gives a shell that isn't half full too little orbital moment, in an f shell by several times, so its orbital and total moments here are unreliable
Magnetization: |M| = 0.0000 μB,  M = (-0.0000, -0.0000, -0.0000) μB
E sigma→0 (E₀):  -224842.639355 eV
--- Hubbard shell moments (per corrected site; Tr N in electrons; μ in μ_B) ---
  shell 0 (Co): Tr N=7.2338  μ_S=(+0.0000, +1.9342, +1.9342)  μ_L=(+0.0017, +0.0746, +0.0722)  μ=(+0.0018, +2.0088, +2.0063)
  shell 1 (Co): Tr N=7.2201  μ_S=(-0.0000, -1.9478, -1.9478)  μ_L=(+0.0035, -0.0726, -0.0688)  μ=(+0.0035, -2.0203, -2.0166)
  shell 2 (Cu): Tr N=9.8747  μ_S=(-0.0020, -0.0450, -0.0452)  μ_L=(-0.0045, -0.0049, -0.0105)  μ=(-0.0065, -0.0499, -0.0557)
  shell 3 (Cu): Tr N=9.9289  μ_S=(+0.0000, -0.0001, -0.0001)  μ_L=(+0.0000, -0.0000, -0.0000)  μ=(+0.0000, -0.0001, -0.0001)
  shell 4 (Cu): Tr N=9.8720  μ_S=(-0.0002, -0.0426, -0.0427)  μ_L=(+0.0035, -0.0091, -0.0070)  μ=(+0.0033, -0.0517, -0.0498)
  (the other shells' lines are left out)

Our DFT code, high-frequency dielectric tensor by linear response in HSE06, polymorph S2779, and the hybrid's share of exact exchange
  2.988    0.003   -0.066
  0.003    3.385   -0.007
 -0.066   -0.007    2.858
3 / trace = 3 / 9.231 = 0.325
Our DFT code warned that the k-mesh looks too coarse for this response.

On the structure relaxed in r2SCAN+EpsX+D4, polymorph S2779 (108 atoms, P1, 25.263 Å³ an atom). The gaps are between the points of a coarse k-mesh, and so are upper limits
method and order                E (eV)         gap (eV)  net moment (μB)  moments (μB)
r2SCAN+EpsX+D4, lowest order    -224857.95348  3.217     0.0              Co +2.66,-2.74,-2.66,+2.74 Cu |m| 0.00 to 0.75
r2SCAN+EpsX+D4, parallel spins  -224857.96269  3.186     8.0              Co +2.66,+2.73,+2.66,+2.73 Cu |m| 0.00 to 0.75
HSE06+D4, lowest order          -224499.20302  1.012     0.0              Co +2.58,-2.67,-2.58,+2.67 Cu |m| 0.00 to 0.64
runs in which some moments turned over or changed size, to under a third, and which so ended in another state than they started in: that relaxation; the first row; the second row; the third row
the first row thereby came back to the order in which that relaxation began

The lowest order's own cell after that relaxation, and its moments over 0.3 μB, polymorph S2779. Some moments turned over or were lost in that relaxation, so this is no longer the lowest order
a =  -5.2469   9.0824  -0.2696  (Å; length 10.492)
b =  -8.6228  -8.9700   0.4128  (Å; length 12.449)
c =  -6.3753   0.4584  21.8121  (Å; length 22.729)
element  fractional position   moment (μB)
Co       0.0975 0.4024 0.5561  +2.66
Co       0.1343 0.7122 0.8222  -2.73
Cu       0.2791 0.5460 0.6888  +0.75
Cu       0.4684 0.7153 0.8145  -0.75
Co       0.5975 0.9024 0.5561  -2.66
Co       0.6343 0.2122 0.8222  +2.73
Cu       0.7791 0.0460 0.6888  -0.75
Cu       0.9683 0.2152 0.8145  +0.75

### Limits

An order is the lowest only among the collinear ones that were tried, and on the one state of the open shells that they started from. Any temperature is for classical spins with fitted couplings. For an open f shell that isn't half filled, those leave out the shell's large anisotropy, and the temperature is no prediction.

## Thermal expansion and heat capacity of polymorph S2779

The phonons here are calculated in the learned interatomic potential that was used for the structure search.

### Polymorph S2779

The structure (P1, 54 atoms) was taken from DFT and relaxed again in the learned potential, since phonons need a structure at rest in the forces that are used. Its volume went from 23.683 to 24.462 Å³ per atom, a change of 3.3%, and the furthest that an atom moved within the cell was 0.213 Å. The conventional cell is then a = 7.045, b = 9.271 and c = 20.656 Å, with α = 86.6°, β = 87.7° and γ = 78.9°.

The force constants come from moving each of the 54 atoms of the primitive cell by ±0.02 Å along three axes, in a supercell of 270 atoms whose shortest repeat is 18.3 Å. On a mesh of 10×8×4 wave vectors, which avoids Γ, the frequencies reach 29.66 THz and average 6.03 THz. As interpolated, the lowest is imaginary, at 0.26i THz, and the 0.30% of the modes that are imaginary or under 0.1 THz are left out of every sum.

The softest interpolated modes were calculated again in supercells that hold their wave vectors, which are given in the conventional cell's reciprocal axes.

| q | Atoms in the supercell | Lowest mode as interpolated (THz) | Calculated directly (THz) |
| --- | --- | --- | --- |
| (−1/7, −1/7, −3/7) | 378 | 0.27i | 0.23 |
| (0, 1/2, 1/2) | 108 | 0.19i | 0.14 |
| (1/8, 1/8, 3/8) | 432 | 0.29i | 0.22 |

The harmonic modes give the following.

| T (K) | Heat capacity at a fixed cell (J/(K mol of atoms)) | Vibrational entropy (J/(K mol of atoms)) |
| --- | --- | --- |
| 50 | 9.53 | 7.51 |
| 100 | 15.27 | 16.09 |
| 150 | 18.41 | 22.94 |
| 200 | 20.28 | 28.51 |
| 250 | 21.46 | 33.17 |
| 300 | 22.26 | 37.16 |
| 350 | 22.81 | 40.64 |
| 400 | 23.21 | 43.71 |
| 450 | 23.51 | 46.46 |
| 500 | 23.73 | 48.95 |
| 600 | 24.05 | 53.31 |
| 700 | 24.25 | 57.03 |
| 800 | 24.39 | 60.28 |
| 900 | 24.48 | 63.16 |
| 1000 | 24.55 | 65.74 |

As a test, six supercells were drawn from the harmonic phonons' own distribution of displacements, with zero-point motion. This is the rms force that the harmonic constants miss in them, as a share of the whole, at the first of 100, 300 and 600 K where it passes 40%. A large share need not shift an element's mean frequency much.

| T (K) | All atoms of S2779 | B | Al | P | Cl | Co | Cu |
| --- | --- | --- | --- | --- | --- | --- | --- |
| 100 | 35% | 25% | 19% | 22% | 42% | 25% | 36% |
| 300 | 59% | 44% | 35% | 48% | 65% | 47% | 60% |

Polymorph S2779's thermal expansion couldn't be calculated. To first order, warming to 300 K would strain it by 1.6% in the mean and 3.3% along one direction, and that theory is used only up to 1.7% and 3%. On the 10×8×4 mesh that gives the expansion, which can miss softer modes between its points, its lowest interpolated branch reaches 0.26i THz, and so soft a branch can make the strains from warming far too large. With the force constants interpolated between the supercell's own wave vectors, S2779 has imaginary modes down to 0.29i THz, which are left out of any sum that meets them. At q = (1/8, 1/8, 3/8) in the conventional cell's reciprocal axes, interpolation gives 0.29i THz, and a supercell that holds that wave vector gives 0.22 THz. So that mode is an artefact of the interpolation. The potential has no spins, so magnetic order, its heat capacity and its coupling to the lattice are left out. In S2779 59% of the rms force at 300 K isn't harmonic, so its values at that temperature and above are rough. For Cl in S2779 42% of the rms force isn't harmonic at 100 K, so that element's motion is rough from there. No separate long-range electric term is added to the phonons, so the splitting of longitudinal from transverse optical modes is missing at Γ and rough near it. Values above room temperature assume that the phase survives.

## Inelastic neutron scattering of polymorph S2779

The phonons here are calculated in the learned interatomic potential that was used for the structure search.

A neutron that creates a phonon loses that phonon's energy, so the scattering at each momentum transfer Q maps the spectrum. For one mode of angular frequency ω and eigenvector e, the strength is |Σ b·exp(−Q·U·Q/2)·(Q·e)/√m|²·(n + 1)·ħ/(2ω). Σ runs over the primitive cell's N atoms, b is the natural element's coherent scattering length in pymatgen's table, U the atom's mean square displacement, m its mass and n the mode's occupation. The dynamical matrix is taken at Q with the atoms' positions in its phases, so e already holds the phase factor through which the atoms interfere. S(Q, E) is the sum of the strengths in an energy bin, averaged over the directions of Q, and divided by N and by the bin's width. Modes under 0.1 THz are left out.

### Polymorph S2779

The phonons are the learned potential's, from a supercell of 270 atoms. In each of 40 shells of Q, 0.25 1/Å thick, 100 vectors were drawn at random. The table gives S(Q, E) in thousandths of fm² per meV and atom, averaged over ranges of Q in 1/Å. Empty rows are skipped. Below the optical modes the scattering comes from few of the vectors, and is the least sure. Warming fills the low modes, but its thermal factor also weakens every one-phonon line, so the warm spectrum can lie under the cold one at high energies.

| Energy (meV) | 20 K, Q 0 to 2 | 20 K, Q 2 to 4 | 20 K, Q 4 to 6 | 20 K, Q 6 to 8 | 20 K, Q 8 to 10 | 300 K, Q 2 to 10 |
| --- | --- | --- | --- | --- | --- | --- |
| 0.0 to 2.6 | 30.7 | 365.3 | 766.8 | 1092.5 | 1595.0 | 1236.6 |
| 2.6 to 5.2 | 35.6 | 347.3 | 801.9 | 1249.7 | 1625.0 | 872.7 |
| 5.2 to 7.8 | 29.1 | 259.1 | 605.0 | 981.5 | 1291.3 | 531.5 |
| 7.8 to 10.4 | 20.4 | 160.2 | 374.7 | 616.3 | 835.9 | 280.8 |
| 10.4 to 13.0 | 13.0 | 96.2 | 231.5 | 384.6 | 512.5 | 158.8 |
| 13.0 to 15.6 | 10.3 | 73.3 | 171.8 | 288.7 | 385.8 | 97.2 |
| 15.6 to 18.2 | 3.9 | 28.9 | 69.6 | 119.4 | 165.1 | 50.1 |
| 18.2 to 20.8 | 4.1 | 28.0 | 68.2 | 119.8 | 168.6 | 44.5 |
| 20.8 to 23.4 | 5.2 | 34.1 | 80.8 | 142.4 | 197.2 | 41.7 |
| 23.4 to 26.0 | 4.4 | 28.3 | 68.4 | 116.5 | 153.8 | 33.3 |
| 26.0 to 28.6 | 4.4 | 25.0 | 61.5 | 108.3 | 148.4 | 31.5 |
| 28.6 to 31.2 | 3.6 | 18.4 | 50.0 | 86.2 | 117.0 | 28.9 |
| 31.2 to 33.8 | 5.1 | 28.8 | 73.7 | 121.3 | 155.7 | 26.8 |
| 33.8 to 36.5 | 0.6 | 2.9 | 7.7 | 13.7 | 19.4 | 5.2 |
| 36.5 to 39.1 | 1.8 | 8.2 | 22.6 | 40.4 | 54.9 | 12.2 |
| 39.1 to 41.7 | 1.3 | 4.4 | 14.0 | 24.1 | 30.8 | 7.4 |
| 41.7 to 44.3 | 2.0 | 9.5 | 23.3 | 39.7 | 55.6 | 7.0 |
| 44.3 to 46.9 | 0.3 | 1.4 | 3.9 | 6.1 | 8.4 | 1.2 |
| 52.1 to 54.7 | 0.4 | 3.1 | 7.4 | 11.5 | 16.1 | 1.9 |
| 54.7 to 57.3 | 0.8 | 4.6 | 12.7 | 19.2 | 25.9 | 3.1 |
| 57.3 to 59.9 | 1.0 | 4.2 | 10.2 | 16.0 | 19.8 | 1.5 |
| 59.9 to 62.5 | 0.5 | 2.0 | 6.5 | 9.4 | 14.2 | 2.2 |
| 62.5 to 65.1 | 0.4 | 1.7 | 5.1 | 7.7 | 11.2 | 1.4 |
| 65.1 to 67.7 | 0.4 | 1.6 | 5.0 | 6.7 | 10.3 | 1.1 |
| 67.7 to 70.3 | 0.6 | 2.4 | 7.2 | 9.8 | 14.9 | 1.2 |
| 70.3 to 72.9 | 0.2 | 0.8 | 2.2 | 3.1 | 4.8 | 0.4 |
| 117.2 to 119.8 | 0.3 | 2.1 | 4.1 | 7.4 | 9.4 | 0.7 |
| 119.8 to 122.4 | 0.3 | 1.8 | 3.4 | 6.2 | 7.8 | 0.6 |
| 122.4 to 125.0 | 0.0 | 0.3 | 0.6 | 1.3 | 1.3 | 0.1 |

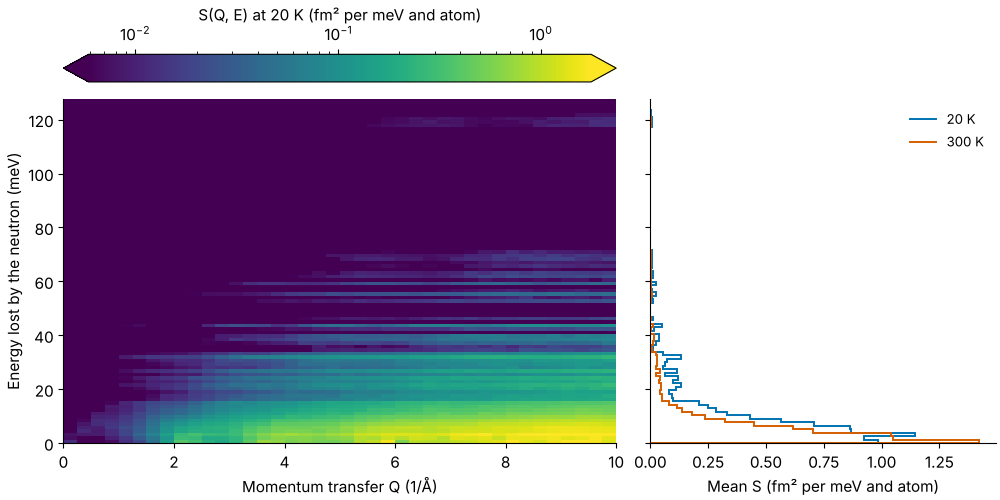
The coherent one-phonon scattering by a powder of S2779 at 20 K (left, on a logarithmic scale), and its mean over Q from 2 to 10 1/Å at two temperatures (right). The speckle comes from sampling 100 vectors in each shell of Q.

These are the peaks of the mean spectrum at 20 K. A peak is a bin, 1.30 meV wide, that stands over three combined standard errors above the dip between it and any higher one. The search starts after the first bin that lies wholly above 0.1 THz, and at most the ten highest are listed.

| Energy (meV) | THz | S (fm² per meV and atom) | Standard error of S over ten batches of directions |
| --- | --- | --- | --- |
| 3.3 | 0.79 | 1.1459 | ±0.0070 |
| 21.5 | 5.19 | 0.1303 | ±0.0015 |
| 24.1 | 5.82 | 0.1200 | ±0.0010 |
| 26.7 | 6.45 | 0.1152 | ±0.0010 |
| 31.9 | 7.71 | 0.1345 | ±0.0008 |
| 38.4 | 9.29 | 0.0392 | ±0.0006 |
| 43.6 | 10.55 | 0.0503 | ±0.0003 |
| 52.7 | 12.75 | 0.0133 | ±0.0004 |
| 55.3 | 13.38 | 0.0257 | ±0.0003 |
| 59.2 | 14.32 | 0.0224 | ±0.0002 |

### Limits

As a test, six supercells were drawn from the harmonic phonons' own distribution of displacements, with zero-point motion. This is the rms force that the harmonic constants miss in them, as a share of the whole, at the first of 100, 300 and 600 K where it passes 40%. A large share need not shift an element's mean frequency much.

| T (K) | All atoms of S2779 | B | Al | P | Cl | Co | Cu |
| --- | --- | --- | --- | --- | --- | --- | --- |
| 100 | 35% | 25% | 19% | 22% | 42% | 25% | 36% |
| 300 | 59% | 44% | 35% | 48% | 65% | 47% | 60% |

The bars cover the sampling alone. Incoherent scattering, absorption, scattering by several phonons and the modes' widths are left out, as is which Q and E an instrument can reach. With the force constants interpolated between the supercell's own wave vectors, S2779 has imaginary modes down to 0.29i THz, which are left out of any sum that meets them. At q = (1/8, 1/8, 3/8) in the conventional cell's reciprocal axes, interpolation gives 0.29i THz, and a supercell that holds that wave vector gives 0.22 THz. So that mode is an artefact of the interpolation. In S2779 59% of the rms force at 300 K isn't harmonic, so its values at that temperature and above are rough. For Cl in S2779 42% of the rms force isn't harmonic at 100 K, so that element's motion is rough from there. No separate long-range electric term is added to the phonons, so the splitting of longitudinal from transverse optical modes is missing at Γ and rough near it. Neutrons are strongly absorbed by natural B, and that absorption is left out. The potential has no spins, and magnetic scattering is left out.

## Powder patterns and thermal motion of polymorph S2779

DFT here is VASP in r²SCAN+rVV10.

The phonons here are calculated in the learned interatomic potential that was used for the structure search.

A powder pattern is how a laboratory would recognise the phase. The lines' places follow from the cell by Bragg's law, λ = 2d sin θ, and their strengths from the structure factor F = Σ f·exp(−2π² g·U·g)·exp(2πi g·r), summed over the atoms. Here g is the reciprocal vector of length 1/d, r an atom's place, U its tensor of mean square displacements, and f its scattering strength. For X-rays f starts at the atomic number and falls with sin θ/λ, and for neutrons it's a fixed length, which doesn't grow with the atomic number. Both come from standard tables for neutral, natural atoms. The wavelength is set to λ = 1.5406 Å (copper Kα₁) throughout.

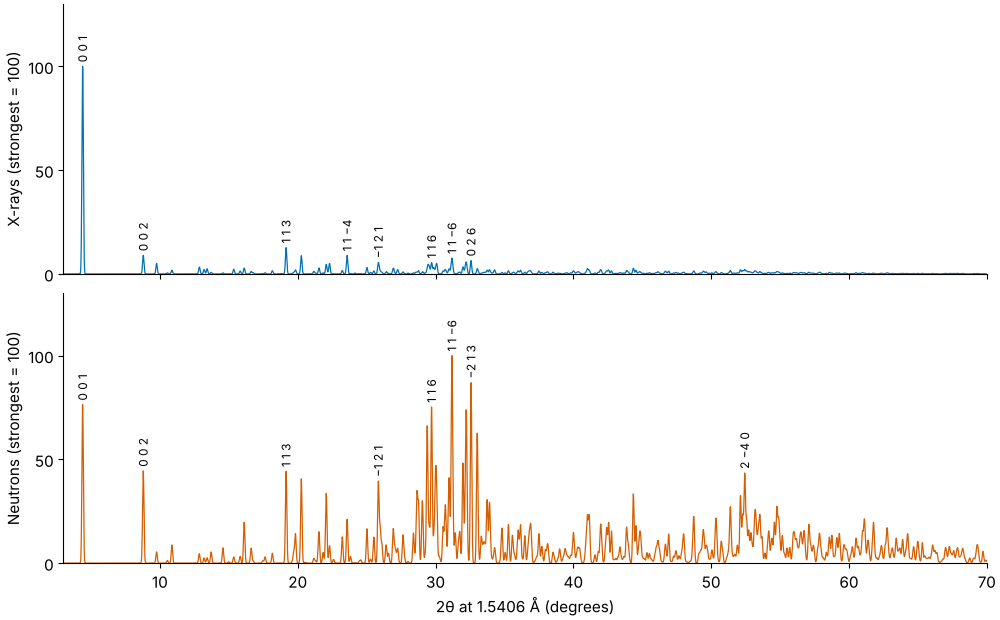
The calculated powder pattern of S2779, for X-rays (top) and neutrons (bottom). Lines are given a full width of 0.12°, and some strong peaks are labelled, in the conventional cell of S2779, by the reflection that adds the most at their top.

### Polymorph S2779

DFT's static cell, in P1, has a = 7.021, b = 9.239 and c = 20.131 Å, with α = 87.2°, β = 87.7° and γ = 78.8°. No thermal expansion could be calculated for it, so that cell is used, and a warm sample's lines would shift.

#### Thermal motion

An atom of mass m has U = Σ E·e·e*/(m·ω²), averaged over the mesh's wave vectors and summed over the branches, where E is a mode's energy with its zero-point part and e the atom's part of its eigenvector. These come from the learned potential's harmonic phonons, on a mesh of 10×8×4. A finite mesh misses a little of the longest waves' motion. At 300 K the distinct sites have the following, in Å², with B = 8π²U for the mean.

| Element and Wyckoff letter | x | y | z | Least U | Middle | Greatest | Mean U | B |
| --- | --- | --- | --- | --- | --- | --- | --- | --- |
| B a | 0.9606 | 0.2404 | 0.3082 | 0.0394 | 0.0641 | 0.1098 | 0.0711 | 5.61 |
| B a | 0.4686 | 0.4544 | 0.1974 | 0.0356 | 0.0515 | 0.0627 | 0.0499 | 3.94 |
| Al a | 0.9254 | 0.7394 | 0.1823 | 0.0303 | 0.0407 | 0.0728 | 0.0479 | 3.78 |
| Al a | 0.8665 | 0.3710 | 0.9527 | 0.0192 | 0.0303 | 0.0323 | 0.0273 | 2.15 |
| Al a | 0.4182 | 0.4225 | 0.5287 | 0.0249 | 0.0317 | 0.0503 | 0.0356 | 2.81 |
| P a | 0.2494 | 0.0004 | 0.9920 | 0.0315 | 0.0370 | 0.0501 | 0.0395 | 3.12 |
| P a | 0.4353 | 0.8509 | 0.3853 | 0.0383 | 0.0435 | 0.0716 | 0.0511 | 4.04 |
| Cl a | 0.5080 | 0.9835 | 0.6328 | 0.0198 | 0.0262 | 0.0472 | 0.0311 | 2.45 |
| Cl a | 0.3139 | 0.1162 | 0.0703 | 0.0291 | 0.0327 | 0.0664 | 0.0427 | 3.37 |
| Cl a | 0.4652 | 0.9585 | 0.2973 | 0.0386 | 0.0844 | 0.1522 | 0.0917 | 7.24 |
| Cl a | 0.5283 | 0.9680 | 0.9421 | 0.0300 | 0.0364 | 0.1035 | 0.0566 | 4.47 |
| Cl a | 0.4176 | 0.1661 | 0.7842 | 0.0165 | 0.0235 | 0.0490 | 0.0297 | 2.34 |
| Cl a | 0.1313 | 0.2906 | 0.3575 | 0.0682 | 0.1313 | 0.3569 | 0.1855 | 14.64 |
| Cl a | 0.4723 | 0.2652 | 0.1977 | 0.0505 | 0.0660 | 0.1394 | 0.0853 | 6.74 |
| Cl a | 0.6953 | 0.3306 | 0.5690 | 0.0218 | 0.0366 | 0.0602 | 0.0395 | 3.12 |
| Cl a | 0.6901 | 0.3183 | 0.8753 | 0.0240 | 0.0283 | 0.0722 | 0.0415 | 3.28 |
| Cl a | 0.2662 | 0.7937 | 0.0335 | 0.0264 | 0.0453 | 0.1782 | 0.0833 | 6.58 |
| Cl a | 0.1521 | 0.8355 | 0.3841 | 0.0575 | 0.0800 | 0.1670 | 0.1015 | 8.01 |
| Cl a | 0.1839 | 0.8214 | 0.7103 | 0.0189 | 0.0200 | 0.0467 | 0.0285 | 2.25 |
| Cl a | 0.8253 | 0.6423 | 0.6363 | 0.0209 | 0.0230 | 0.0466 | 0.0302 | 2.38 |
| Cl a | 0.6934 | 0.8834 | 0.1284 | 0.0292 | 0.0758 | 0.1397 | 0.0816 | 6.44 |
| Cl a | 0.8450 | 0.6601 | 0.2785 | 0.0410 | 0.0564 | 0.1033 | 0.0669 | 5.28 |
| Cl a | 0.7839 | 0.6049 | 0.9666 | 0.0258 | 0.0332 | 0.0962 | 0.0517 | 4.09 |
| Cl a | 0.6855 | 0.8058 | 0.7865 | 0.0185 | 0.0240 | 0.0330 | 0.0252 | 1.99 |
| Cl a | 0.4348 | 0.0064 | 0.4531 | 0.0552 | 0.0823 | 0.1461 | 0.0945 | 7.46 |
| Cl a | 0.1062 | 0.9058 | 0.1915 | 0.0480 | 0.0697 | 0.0822 | 0.0666 | 5.26 |
| Cl a | 0.9615 | 0.9648 | 0.5413 | 0.0274 | 0.0337 | 0.1469 | 0.0693 | 5.47 |
| Cl a | 0.9876 | 0.9666 | 0.8625 | 0.0207 | 0.0263 | 0.0597 | 0.0356 | 2.81 |
| Cl a | 0.5712 | 0.5402 | 0.1306 | 0.0453 | 0.0607 | 0.1143 | 0.0734 | 5.80 |
| Cl a | 0.4725 | 0.4465 | 0.4226 | 0.0272 | 0.0615 | 0.1327 | 0.0738 | 5.83 |
| Cl a | 0.5150 | 0.4953 | 0.7235 | 0.0181 | 0.0233 | 0.0434 | 0.0282 | 2.23 |
| Cl a | 0.2039 | 0.3015 | 0.5588 | 0.0359 | 0.0458 | 0.1358 | 0.0725 | 5.72 |
| Cl a | 0.0602 | 0.5635 | 0.1222 | 0.0404 | 0.0492 | 0.0679 | 0.0525 | 4.14 |
| Cl a | 0.9665 | 0.2798 | 0.2226 | 0.0680 | 0.1039 | 0.1366 | 0.1029 | 8.12 |
| Cl a | 0.1716 | 0.3172 | 0.9275 | 0.0221 | 0.0283 | 0.0811 | 0.0438 | 3.46 |
| Cl a | 0.0386 | 0.5027 | 0.7824 | 0.0168 | 0.0214 | 0.0404 | 0.0262 | 2.07 |
| Cl a | 0.9095 | 0.5947 | 0.4609 | 0.0393 | 0.0509 | 0.0745 | 0.0549 | 4.33 |
| Cl a | 0.3696 | 0.5554 | 0.2654 | 0.0449 | 0.0884 | 0.1663 | 0.0998 | 7.88 |
| Cl a | 0.3257 | 0.6526 | 0.5579 | 0.0264 | 0.0436 | 0.0722 | 0.0474 | 3.74 |
| Cl a | 0.3100 | 0.6344 | 0.8772 | 0.0193 | 0.0236 | 0.0357 | 0.0262 | 2.07 |
| Cl a | 0.7994 | 0.2381 | 0.0404 | 0.0270 | 0.0441 | 0.1735 | 0.0815 | 6.44 |
| Cl a | 0.7817 | 0.1537 | 0.3442 | 0.0664 | 0.1840 | 0.4070 | 0.2191 | 17.30 |
| Cl a | 0.9256 | 0.1733 | 0.7077 | 0.0177 | 0.0298 | 0.0371 | 0.0282 | 2.23 |
| Co a | 0.9827 | 0.7207 | 0.5459 | 0.0257 | 0.0288 | 0.0535 | 0.0360 | 2.84 |
| Co a | 0.3569 | 0.4149 | 0.8184 | 0.0156 | 0.0254 | 0.0343 | 0.0251 | 1.98 |
| Cu a | 0.2609 | 0.0493 | 0.7102 | 0.0289 | 0.0353 | 0.0778 | 0.0473 | 3.74 |
| Cu a | 0.9120 | 0.0504 | 0.1136 | 0.0345 | 0.0868 | 0.1578 | 0.0930 | 7.34 |
| Cu a | 0.7710 | 0.0865 | 0.6214 | 0.0293 | 0.0458 | 0.0837 | 0.0529 | 4.18 |
| Cu a | 0.7434 | 0.0500 | 0.7929 | 0.0261 | 0.0521 | 0.0673 | 0.0485 | 3.83 |
| Cu a | 0.5670 | 0.7403 | 0.8886 | 0.0328 | 0.0454 | 0.0778 | 0.0520 | 4.11 |
| Cu a | 0.5113 | 0.7500 | 0.6859 | 0.0182 | 0.0209 | 0.0342 | 0.0244 | 1.93 |
| Cu a | 0.0274 | 0.7464 | 0.8137 | 0.0166 | 0.0222 | 0.0328 | 0.0239 | 1.88 |
| Cu a | 0.6279 | 0.6506 | 0.4120 | 0.0407 | 0.0571 | 0.1009 | 0.0663 | 5.23 |
| Cu a | 0.8471 | 0.4251 | 0.7083 | 0.0224 | 0.0378 | 0.1315 | 0.0639 | 5.04 |

| T (K) | Mean U of B | Mean U of Al | Mean U of P | Mean U of Cl | Mean U of Co | Mean U of Cu |
| --- | --- | --- | --- | --- | --- | --- |
| 0 | 0.0057 | 0.0036 | 0.0038 | 0.0055 | 0.0030 | 0.0044 |
| 100 | 0.0218 | 0.0132 | 0.0159 | 0.0228 | 0.0107 | 0.0180 |
| 200 | 0.0410 | 0.0250 | 0.0305 | 0.0442 | 0.0205 | 0.0352 |
| 300 | 0.0605 | 0.0369 | 0.0453 | 0.0658 | 0.0305 | 0.0525 |
| 400 | 0.0801 | 0.0490 | 0.0602 | 0.0875 | 0.0406 | 0.0698 |
| 600 | 0.1195 | 0.0732 | 0.0901 | 0.1311 | 0.0608 | 0.1046 |
| 900 | 0.1788 | 0.1096 | 0.1349 | 0.1964 | 0.0910 | 0.1568 |

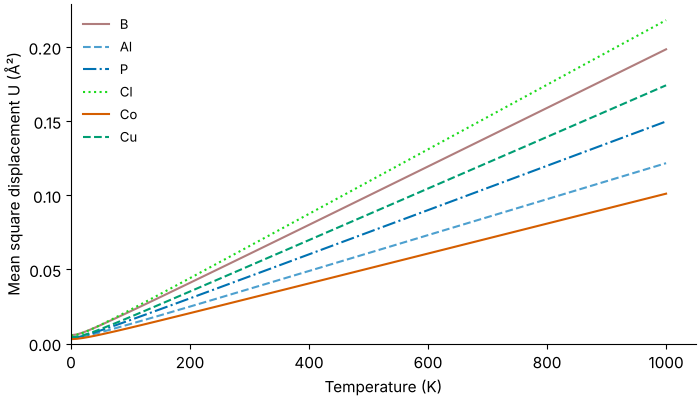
The harmonic mean square displacement along one direction in S2779, averaged over directions and over each element's atoms. What remains at 0 K is zero-point motion.

#### The strongest X-ray line, worked through

For 0 0 1, d = 20.0975 Å, so 2θ = 4.39° and sin θ/λ = 0.0249 per Å. Each element's sum is over its atoms in the calculated cell of 54, and holds their phases and thermal factors.

| Element | f (electrons) | Sum, real part | Imaginary part |
| --- | --- | --- | --- |
| B | 4.93 | −0.032 | 1.873 |
| Al | 12.85 | 0.385 | 0.437 |
| P | 14.86 | 0.247 | 0.608 |
| Cl | 16.88 | 0.284 | 0.175 |
| Co | 26.82 | −0.541 | −1.191 |
| Cu | 28.85 | −0.294 | −4.881 |

Adding f times each sum gives |F| = 146.3 electrons. The line's strength is |F|² times the number of equivalent reflections, 2, times the Lorentz and polarisation factor (1 + cos²2θ)/(sin²θ·cos θ) = 1358.4. Neutrons have the same form without the factor 1 + cos²2θ.

#### Lines

From 2θ = 3.1° to 70°, 682 distinct reflections reach 1% of the strongest for X-rays or for neutrons. These are the 150 strongest. Reflections that overlap are listed apart.

| h k l | d (Å) | 2θ (°) | Equivalents | X-ray F (electrons) | X-ray strength (strongest = 100) | Neutron F (fm) | Neutron strength (strongest = 100) |
| --- | --- | --- | --- | --- | --- | --- | --- |
| 0 0 1 | 20.0975 | 4.39 | 2 | 146.3 | 100.0 | 24.5 | 95.1 |
| 0 0 2 | 10.0487 | 8.79 | 2 | 87.9 | 9.0 | 37.3 | 55.4 |
| 0 1 0 | 9.0559 | 9.76 | 2 | 73.5 | 5.1 | 14.4 | 6.7 |
| 0 1 −1 | 8.1317 | 10.87 | 2 | 48.9 | 1.8 | 20.4 | 10.8 |
| 1 0 −1 | 6.4500 | 13.72 | 2 | 39.9 | 0.8 | 20.2 | 6.7 |
| 1 1 0 | 6.0724 | 14.58 | 2 | 35.6 | 0.5 | 25.1 | 9.2 |
| 0 1 3 | 5.4951 | 16.12 | 2 | 90.8 | 2.8 | 45.3 | 24.6 |
| 1 1 2 | 5.3301 | 16.62 | 2 | 62.6 | 1.3 | 28.2 | 9.0 |
| 1 1 3 | 4.6292 | 19.16 | 2 | 230.7 | 12.7 | 80.3 | 55.2 |
| 0 1 4 | 4.4724 | 19.84 | 2 | 91.7 | 1.9 | 46.7 | 17.4 |
| 1 1 −3 | 4.3795 | 20.26 | 2 | 202.9 | 8.7 | 80.4 | 49.5 |
| 1 0 4 | 4.1212 | 21.55 | 2 | 122.7 | 2.8 | 47.3 | 15.2 |
| 1 −1 3 | 4.0246 | 22.07 | 2 | 135.2 | 3.3 | 73.8 | 35.4 |
| 1 1 4 | 3.9815 | 22.31 | 2 | 169.2 | 5.0 | 40.3 | 10.3 |
| 0 2 3 | 3.8253 | 23.23 | 2 | 101.8 | 1.7 | 51.8 | 15.8 |
| 1 1 −4 | 3.7694 | 23.58 | 2 | 239.5 | 8.9 | 67.0 | 25.6 |
| −1 1 4 | 3.5554 | 25.03 | 2 | 120.2 | 2.0 | 58.2 | 17.2 |
| 1 −2 0 | 3.4873 | 25.52 | 2 | 105.7 | 1.5 | 56.5 | 15.7 |
| −1 2 1 | 3.4450 | 25.84 | 2 | 131.4 | 2.2 | 85.0 | 34.6 |
| 1 −2 1 | 3.4269 | 25.98 | 2 | 90.1 | 1.0 | 56.5 | 15.1 |
| 2 0 1 | 3.4107 | 26.11 | 2 | 79.5 | 0.8 | 48.0 | 10.8 |
| 2 1 −1 | 3.3692 | 26.43 | 2 | 90.9 | 1.0 | 39.6 | 7.2 |
| −1 2 2 | 3.3106 | 26.91 | 2 | 86.2 | 0.9 | 39.4 | 6.9 |
| 2 1 2 | 3.3075 | 26.93 | 2 | 105.6 | 1.3 | 54.7 | 13.2 |
| 1 1 −5 | 3.2690 | 27.26 | 2 | 132.3 | 2.0 | 43.2 | 8.1 |
| 2 0 −2 | 3.2250 | 27.64 | 2 | 93.7 | 1.0 | 62.9 | 16.7 |
| −1 1 5 | 3.1404 | 28.40 | 2 | 65.0 | 0.4 | 61.4 | 15.1 |
| −1 2 3 | 3.1133 | 28.65 | 2 | 70.1 | 0.5 | 100.1 | 39.4 |
| 2 0 3 | 3.1018 | 28.76 | 2 | 117.2 | 1.4 | 66.9 | 17.5 |
| 0 1 −6 | 3.1002 | 28.77 | 2 | 33.2 | 0.1 | 65.8 | 16.9 |
| 1 −2 3 | 3.0736 | 29.03 | 2 | 47.6 | 0.2 | 77.2 | 22.9 |
| 0 2 5 | 3.0695 | 29.07 | 2 | 95.3 | 0.9 | 67.5 | 17.4 |
| 2 2 0 | 3.0362 | 29.39 | 2 | 133.5 | 1.7 | 146.2 | 80.1 |
| 2 0 −3 | 3.0228 | 29.53 | 2 | 92.7 | 0.8 | 49.0 | 8.9 |
| 0 3 0 | 3.0186 | 29.57 | 2 | 142.3 | 1.9 | 58.0 | 12.5 |
| 1 1 6 | 3.0045 | 29.71 | 2 | 161.1 | 2.5 | 146.7 | 79.1 |
| 0 3 1 | 3.0034 | 29.72 | 2 | 158.0 | 2.4 | 50.4 | 9.3 |
| −2 1 1 | 2.9895 | 29.86 | 2 | 169.4 | 2.7 | 54.1 | 10.7 |
| 1 3 0 | 2.9838 | 29.92 | 2 | 65.9 | 0.4 | 47.6 | 8.2 |
| 2 2 −1 | 2.9777 | 29.98 | 2 | 46.9 | 0.2 | 54.3 | 10.7 |
| 1 0 −6 | 2.9750 | 30.01 | 2 | 147.2 | 2.0 | 98.9 | 35.3 |
| 0 3 −1 | 2.9672 | 30.09 | 2 | 215.2 | 4.3 | 95.0 | 32.4 |
| 0 3 2 | 2.9244 | 30.54 | 2 | 124.1 | 1.4 | 76.8 | 20.6 |
| 2 −1 2 | 2.9120 | 30.68 | 2 | 133.6 | 1.6 | 81.8 | 23.2 |
| 2 1 4 | 2.9065 | 30.74 | 2 | 78.4 | 0.5 | 61.2 | 12.9 |
| 1 3 2 | 2.9039 | 30.76 | 2 | 87.5 | 0.7 | 50.1 | 8.6 |
| −2 1 2 | 2.8893 | 30.92 | 2 | 76.2 | 0.5 | 74.1 | 18.7 |
| 2 0 4 | 2.8826 | 31.00 | 2 | 143.3 | 1.8 | 107.7 | 39.4 |
| 1 1 −6 | 2.8663 | 31.18 | 2 | 246.4 | 5.2 | 172.6 | 100.0 |
| 2 2 −2 | 2.8626 | 31.22 | 2 | 147.1 | 1.8 | 81.2 | 22.0 |
| 0 3 −2 | 2.8587 | 31.26 | 2 | 121.2 | 1.3 | 72.5 | 17.5 |
| 1 −2 4 | 2.8440 | 31.43 | 2 | 28.5 | 0.1 | 74.1 | 18.1 |
| 2 2 3 | 2.8252 | 31.64 | 2 | 77.5 | 0.5 | 54.5 | 9.7 |
| 1 2 −5 | 2.8144 | 31.77 | 2 | 99.6 | 0.8 | 69.0 | 15.4 |
| 0 3 3 | 2.7956 | 31.99 | 2 | 193.7 | 3.0 | 134.4 | 57.8 |
| 2 1 −4 | 2.7805 | 32.17 | 2 | 164.5 | 2.2 | 89.3 | 25.3 |
| 2 −1 3 | 2.7752 | 32.23 | 2 | 227.7 | 4.1 | 151.3 | 72.3 |
| 0 1 7 | 2.7699 | 32.29 | 2 | 115.5 | 1.1 | 67.5 | 14.3 |
| 0 2 6 | 2.7476 | 32.56 | 2 | 208.9 | 3.4 | 108.0 | 36.1 |
| −2 1 3 | 2.7459 | 32.58 | 2 | 202.7 | 3.2 | 155.0 | 74.3 |
| 0 3 −3 | 2.7106 | 33.02 | 2 | 163.7 | 2.0 | 153.1 | 70.6 |
| 0 1 −7 | 2.7049 | 33.09 | 2 | 105.6 | 0.8 | 52.2 | 8.2 |
| 1 2 6 | 2.6874 | 33.31 | 2 | 56.5 | 0.2 | 70.9 | 14.9 |
| 2 1 5 | 2.6794 | 33.42 | 2 | 83.2 | 0.5 | 47.5 | 6.7 |
| 1 3 −3 | 2.6721 | 33.51 | 2 | 82.3 | 0.5 | 57.8 | 9.8 |
| 2 2 4 | 2.6651 | 33.60 | 2 | 96.1 | 0.7 | 53.3 | 8.3 |
| 2 0 5 | 2.6564 | 33.71 | 2 | 48.4 | 0.2 | 61.1 | 10.8 |
| 1 1 7 | 2.6533 | 33.75 | 2 | 120.9 | 1.1 | 98.4 | 28.0 |
| 0 2 −6 | 2.6413 | 33.91 | 2 | 161.9 | 1.9 | 108.3 | 33.7 |
| 2 0 −5 | 2.5743 | 34.82 | 2 | 96.3 | 0.6 | 67.5 | 12.5 |
| 1 1 −7 | 2.5415 | 35.29 | 2 | 145.7 | 1.4 | 88.4 | 20.8 |
| 2 3 1 | 2.5214 | 35.58 | 2 | 63.2 | 0.3 | 66.8 | 11.7 |
| −1 1 7 | 2.4936 | 35.99 | 2 | 117.0 | 0.9 | 57.4 | 8.5 |
| 1 −3 2 | 2.4916 | 36.02 | 2 | 60.2 | 0.2 | 51.0 | 6.7 |
| 2 3 2 | 2.4811 | 36.17 | 2 | 161.3 | 1.6 | 89.0 | 20.2 |
| 1 3 5 | 2.4609 | 36.48 | 2 | 108.0 | 0.7 | 69.3 | 12.1 |
| −2 2 2 | 2.4411 | 36.79 | 2 | 116.6 | 0.8 | 65.6 | 10.6 |
| −1 2 6 | 2.4349 | 36.89 | 2 | 129.1 | 1.0 | 62.4 | 9.6 |
| 1 2 7 | 2.4305 | 36.95 | 2 | 74.6 | 0.3 | 52.7 | 6.8 |
| 1 −2 6 | 2.3970 | 37.49 | 2 | 132.8 | 1.0 | 62.1 | 9.2 |
| 0 1 −8 | 2.3954 | 37.52 | 2 | 71.2 | 0.3 | 59.1 | 8.3 |
| 1 0 8 | 2.3845 | 37.70 | 2 | 106.3 | 0.6 | 59.1 | 8.2 |
| 3 1 −2 | 2.2522 | 40.00 | 2 | 116.6 | 0.7 | 66.1 | 9.3 |
| 1 4 3 | 2.1981 | 41.03 | 2 | 201.0 | 1.9 | 102.4 | 21.3 |
| 3 0 3 | 2.1923 | 41.14 | 2 | 179.9 | 1.5 | 105.8 | 22.6 |
| 0 2 −8 | 2.1593 | 41.80 | 2 | 131.8 | 0.8 | 58.2 | 6.7 |
| 3 1 4 | 2.1523 | 41.94 | 2 | 128.4 | 0.7 | 60.0 | 7.0 |
| 3 0 −3 | 2.1500 | 41.99 | 2 | 166.2 | 1.2 | 89.7 | 15.7 |
| 1 4 −3 | 2.1291 | 42.42 | 2 | 166.9 | 1.2 | 96.3 | 17.7 |
| 1 4 4 | 2.1223 | 42.56 | 2 | 185.1 | 1.5 | 106.8 | 21.7 |
| 3 0 4 | 2.1128 | 42.76 | 2 | 183.4 | 1.4 | 97.7 | 18.0 |
| 2 4 0 | 2.0847 | 43.37 | 2 | 99.4 | 0.4 | 62.4 | 7.2 |
| 3 0 −4 | 2.0627 | 43.86 | 2 | 178.9 | 1.3 | 101.1 | 18.4 |
| 3 1 5 | 2.0570 | 43.98 | 2 | 133.0 | 0.7 | 72.3 | 9.4 |
| 1 −1 9 | 2.0414 | 44.34 | 2 | 129.3 | 0.7 | 87.5 | 13.6 |
| 1 4 −4 | 2.0404 | 44.36 | 2 | 218.0 | 1.9 | 112.3 | 22.3 |
| 1 4 5 | 2.0326 | 44.54 | 2 | 159.0 | 1.0 | 83.2 | 12.2 |
| 3 0 5 | 2.0206 | 44.82 | 2 | 146.5 | 0.8 | 85.1 | 12.6 |
| −3 1 3 | 2.0175 | 44.89 | 2 | 78.8 | 0.2 | 71.9 | 9.0 |
| 1 4 6 | 1.9353 | 46.91 | 2 | 164.0 | 0.9 | 88.2 | 12.5 |
| −1 2 9 | 1.8941 | 47.99 | 2 | 87.4 | 0.3 | 78.0 | 9.4 |
| 1 −2 9 | 1.8673 | 48.73 | 2 | 140.8 | 0.6 | 107.4 | 17.4 |
| 1 4 −6 | 1.8435 | 49.40 | 2 | 120.6 | 0.4 | 83.8 | 10.3 |
| 2 −3 5 | 1.8402 | 49.49 | 2 | 121.9 | 0.5 | 74.7 | 8.2 |
| 3 0 7 | 1.8209 | 50.05 | 2 | 137.8 | 0.6 | 72.4 | 7.5 |
| 3 2 −6 | 1.8123 | 50.31 | 2 | 153.3 | 0.7 | 99.7 | 14.2 |
| 0 5 1 | 1.8105 | 50.36 | 2 | 87.7 | 0.2 | 69.0 | 6.8 |
| 1 5 3 | 1.7984 | 50.72 | 2 | 136.1 | 0.5 | 88.8 | 11.1 |
| 3 3 6 | 1.7767 | 51.39 | 2 | 212.0 | 1.3 | 138.4 | 26.4 |
| 4 1 0 | 1.7538 | 52.11 | 2 | 152.6 | 0.6 | 90.1 | 10.9 |
| 4 1 1 | 1.7533 | 52.12 | 2 | 149.4 | 0.6 | 89.5 | 10.8 |
| −1 2 10 | 1.7532 | 52.13 | 2 | 140.9 | 0.5 | 101.1 | 13.8 |
| 2 5 1 | 1.7493 | 52.25 | 2 | 157.9 | 0.7 | 94.7 | 12.0 |
| 2 5 0 | 1.7474 | 52.31 | 2 | 197.2 | 1.1 | 115.7 | 17.9 |
| 2 −4 0 | 1.7436 | 52.43 | 2 | 245.0 | 1.6 | 183.6 | 45.0 |
| −2 4 1 | 1.7395 | 52.57 | 2 | 206.2 | 1.1 | 125.3 | 20.9 |
| 2 −4 1 | 1.7348 | 52.72 | 2 | 181.9 | 0.9 | 110.8 | 16.2 |
| 1 −2 10 | 1.7296 | 52.89 | 2 | 134.4 | 0.5 | 95.9 | 12.1 |
| 2 2 10 | 1.7205 | 53.19 | 2 | 112.6 | 0.3 | 77.3 | 7.8 |
| 1 −4 6 | 1.7196 | 53.22 | 2 | 119.5 | 0.4 | 83.7 | 9.1 |
| 4 1 3 | 1.7136 | 53.42 | 2 | 69.1 | 0.1 | 92.8 | 11.1 |
| 4 0 −1 | 1.7101 | 53.54 | 2 | 138.0 | 0.5 | 84.8 | 9.3 |
| 0 3 10 | 1.7057 | 53.69 | 2 | 109.8 | 0.3 | 73.5 | 6.9 |
| 3 3 −6 | 1.6912 | 54.19 | 2 | 143.2 | 0.5 | 109.5 | 15.2 |
| 2 −1 10 | 1.6858 | 54.38 | 2 | 118.5 | 0.3 | 92.6 | 10.8 |
| 4 1 −3 | 1.6801 | 54.58 | 2 | 113.1 | 0.3 | 104.1 | 13.6 |
| 2 5 4 | 1.6799 | 54.59 | 2 | 97.3 | 0.2 | 82.1 | 8.4 |
| 0 0 12 | 1.6748 | 54.77 | 2 | 178.6 | 0.8 | 143.1 | 25.5 |
| 2 5 −3 | 1.6682 | 55.00 | 2 | 83.0 | 0.2 | 73.8 | 6.7 |
| −2 1 10 | 1.6639 | 55.15 | 2 | 129.1 | 0.4 | 103.3 | 13.1 |
| −1 2 11 | 1.6289 | 56.44 | 2 | 139.2 | 0.4 | 90.1 | 9.6 |
| 3 3 8 | 1.6209 | 56.75 | 2 | 98.5 | 0.2 | 82.1 | 7.9 |
| 3 3 −7 | 1.6126 | 57.07 | 2 | 126.7 | 0.4 | 99.2 | 11.5 |
| 4 2 5 | 1.6113 | 57.12 | 2 | 105.5 | 0.2 | 85.0 | 8.4 |
| 3 4 −5 | 1.6039 | 57.41 | 2 | 64.8 | 0.1 | 77.3 | 6.9 |
| 0 3 11 | 1.5924 | 57.86 | 2 | 126.3 | 0.3 | 84.7 | 8.2 |
| 2 −1 11 | 1.5744 | 58.58 | 2 | 157.3 | 0.5 | 89.9 | 9.0 |
| 2 4 −8 | 1.5610 | 59.14 | 2 | 73.7 | 0.1 | 81.8 | 7.4 |
| 0 4 −9 | 1.5580 | 59.26 | 2 | 115.7 | 0.3 | 80.5 | 7.1 |
| 4 4 0 | 1.5181 | 60.98 | 2 | 144.0 | 0.4 | 99.4 | 10.4 |
| −1 5 6 | 1.5160 | 61.08 | 2 | 84.8 | 0.1 | 97.0 | 9.9 |
| 4 −2 0 | 1.5148 | 61.13 | 2 | 76.1 | 0.1 | 111.9 | 13.1 |
| 3 −3 6 | 1.5003 | 61.79 | 2 | 59.7 | 0.1 | 86.2 | 7.7 |
| 1 −5 6 | 1.4796 | 62.75 | 2 | 124.5 | 0.3 | 109.9 | 12.2 |
| −1 5 7 | 1.4657 | 63.41 | 2 | 76.3 | 0.1 | 101.9 | 10.3 |
| 3 −3 7 | 1.4488 | 64.24 | 2 | 40.0 | 0.0 | 83.4 | 6.8 |
| −3 3 7 | 1.4484 | 64.26 | 2 | 96.2 | 0.2 | 89.7 | 7.8 |
| 2 3 12 | 1.4340 | 64.98 | 2 | 101.0 | 0.2 | 86.9 | 7.2 |
| 1 −5 7 | 1.4274 | 65.32 | 2 | 112.1 | 0.2 | 96.9 | 8.9 |
| −1 5 8 | 1.4130 | 66.07 | 2 | 85.2 | 0.1 | 84.8 | 6.7 |

### Limits

As a test, six supercells were drawn from the harmonic phonons' own distribution of displacements, with zero-point motion. This is the rms force that the harmonic constants miss in them, as a share of the whole, at the first of 100, 300 and 600 K where it passes 40%. A large share need not shift an element's mean frequency much.

| T (K) | All atoms of S2779 | B | Al | P | Cl | Co | Cu |
| --- | --- | --- | --- | --- | --- | --- | --- |
| 100 | 35% | 25% | 19% | 22% | 42% | 25% | 36% |
| 300 | 59% | 44% | 35% | 48% | 65% | 47% | 60% |

Texture, absorption, anomalous scattering and diffuse scattering are left out. No thermal expansion could be calculated for S2779, so its cell is the static one, and a warm sample's lines would shift. The neutron pattern is the nuclei's alone, with no magnetic lines. Neutrons are strongly absorbed by natural B, and that absorption is left out. With the force constants interpolated between the supercell's own wave vectors, S2779 has imaginary modes down to 0.29i THz, which are left out of any sum that meets them. At q = (1/8, 1/8, 3/8) in the conventional cell's reciprocal axes, interpolation gives 0.29i THz, and a supercell that holds that wave vector gives 0.22 THz. So that mode is an artefact of the interpolation. In S2779 59% of the rms force at 300 K isn't harmonic, so its values at that temperature and above are rough. For Cl in S2779 42% of the rms force isn't harmonic at 100 K, so that element's motion is rough from there. No separate long-range electric term is added to the phonons, so the splitting of longitudinal from transverse optical modes is missing at Γ and rough near it. Fluorescence from Co would raise the background at this wavelength (copper Kα₁).

## Local structure and the atoms' vibrations of polymorph S2779

The phonons here are calculated in the learned interatomic potential that was used for the structure search.

Total scattering and X-ray absorption fine structure see distances between atoms, blurred by vibration. Neighbours tend to move together, so the blur is less than their separate motions would give. For two atoms joined by the unit vector d, the mean square relative displacement is σ² = d·U₁·d + d·U₂·d − 2⟨(d·u₁)(d·u₂)⟩, where U is an atom's own mean square displacement and the last term is summed over all the phonons with their phases.

### Polymorph S2779

The phonons are the learned potential's, from a supercell of 270 atoms and a mesh of 10×8×4 wave vectors. Distances are those of its static structure, with no thermal expansion.

#### Near contacts

Each row is a set of contacts that symmetry makes equal, in the first shell of its two elements. Two elements are listed if their shortest distance is within 1.25 times the larger of their nearest-neighbour distances. A shell ends at the widest gap in their distances that begins within 1.35 times the shortest. σ² is in Å². The last column is the share of the two atoms' separate motion at 300 K that their moving together removes.

| Pair | Length (Å) | In the primitive cell | σ² at 20 K | σ² at 100 K | σ² at 200 K | σ² at 300 K | σ² at 450 K | σ² at 600 K | Correlation |
| --- | --- | --- | --- | --- | --- | --- | --- | --- | --- |
| B–Cl | 1.727 | 1 | 0.0022 | 0.0022 | 0.0023 | 0.0024 | 0.0026 | 0.0030 | 98% |
| B–Cl | 1.729 | 1 | 0.0023 | 0.0023 | 0.0023 | 0.0024 | 0.0027 | 0.0030 | 98% |
| B–Cl | 1.733 | 1 | 0.0023 | 0.0023 | 0.0023 | 0.0024 | 0.0027 | 0.0031 | 98% |
| B–Cl | 1.736 | 1 | 0.0023 | 0.0023 | 0.0023 | 0.0025 | 0.0027 | 0.0031 | 98% |
| B–Cl | 1.740 | 1 | 0.0023 | 0.0023 | 0.0024 | 0.0025 | 0.0028 | 0.0032 | 99% |
| B–Cl | 1.742 | 1 | 0.0023 | 0.0023 | 0.0024 | 0.0025 | 0.0028 | 0.0032 | 98% |
| Al–Cl | 2.088 | 1 | 0.0021 | 0.0021 | 0.0022 | 0.0025 | 0.0031 | 0.0038 | 97% |
| Al–Cl | 2.111 | 1 | 0.0022 | 0.0022 | 0.0023 | 0.0027 | 0.0034 | 0.0041 | 98% |
| Al–Cl | 2.115 | 1 | 0.0022 | 0.0022 | 0.0024 | 0.0028 | 0.0035 | 0.0044 | 97% |
| Al–Cl | 2.125 | 1 | 0.0022 | 0.0023 | 0.0025 | 0.0029 | 0.0037 | 0.0046 | 95% |
| Al–Cl | 2.138 | 1 | 0.0023 | 0.0024 | 0.0026 | 0.0030 | 0.0039 | 0.0048 | 94% |
| Al–Cl | 2.141 | 1 | 0.0024 | 0.0025 | 0.0028 | 0.0033 | 0.0043 | 0.0054 | 94% |
| Al–Cl | 2.150 | 1 | 0.0024 | 0.0025 | 0.0028 | 0.0033 | 0.0042 | 0.0053 | 94% |
| Al–Cl | 2.155 | 1 | 0.0024 | 0.0024 | 0.0027 | 0.0031 | 0.0040 | 0.0051 | 97% |
| Al–Cl | 2.172 | 1 | 0.0025 | 0.0026 | 0.0029 | 0.0034 | 0.0045 | 0.0057 | 95% |
| Al–Cl | 2.172 | 1 | 0.0025 | 0.0026 | 0.0028 | 0.0034 | 0.0044 | 0.0055 | 94% |
| Al–Cl | 2.190 | 1 | 0.0026 | 0.0027 | 0.0030 | 0.0036 | 0.0047 | 0.0060 | 97% |
| Al–Cl | 2.205 | 1 | 0.0027 | 0.0027 | 0.0031 | 0.0037 | 0.0049 | 0.0062 | 94% |
| P–Cl | 1.999 | 1 | 0.0018 | 0.0019 | 0.0019 | 0.0022 | 0.0027 | 0.0033 | 97% |
| P–Cl | 2.004 | 1 | 0.0019 | 0.0019 | 0.0020 | 0.0022 | 0.0027 | 0.0034 | 98% |
| P–Cl | 2.008 | 1 | 0.0019 | 0.0019 | 0.0020 | 0.0023 | 0.0028 | 0.0035 | 98% |
| P–Cl | 2.022 | 1 | 0.0019 | 0.0020 | 0.0021 | 0.0023 | 0.0029 | 0.0036 | 97% |
| P–Cl | 2.043 | 1 | 0.0021 | 0.0021 | 0.0022 | 0.0026 | 0.0033 | 0.0041 | 96% |
| P–Cl | 2.096 | 1 | 0.0023 | 0.0024 | 0.0026 | 0.0031 | 0.0041 | 0.0052 | 97% |
| Cu–P | 2.165 | 1 | 0.0022 | 0.0024 | 0.0031 | 0.0039 | 0.0054 | 0.0070 | 95% |
| Co–Cl | 2.217 | 1 | 0.0022 | 0.0022 | 0.0026 | 0.0033 | 0.0045 | 0.0058 | 95% |
| Co–Cl | 2.256 | 1 | 0.0024 | 0.0025 | 0.0031 | 0.0039 | 0.0054 | 0.0070 | 96% |
| Co–Cl | 2.292 | 1 | 0.0026 | 0.0029 | 0.0037 | 0.0049 | 0.0069 | 0.0089 | 90% |
| Co–Cl | 2.357 | 1 | 0.0030 | 0.0034 | 0.0048 | 0.0064 | 0.0092 | 0.0120 | 82% |
| Co–Cl | 2.364 | 1 | 0.0030 | 0.0034 | 0.0046 | 0.0063 | 0.0089 | 0.0116 | 85% |
| Co–Cl | 2.383 | 1 | 0.0032 | 0.0036 | 0.0051 | 0.0070 | 0.0100 | 0.0132 | 84% |
| Co–Cl | 2.384 | 1 | 0.0035 | 0.0042 | 0.0063 | 0.0087 | 0.0125 | 0.0165 | 84% |
| Co–Cl | 2.393 | 1 | 0.0033 | 0.0037 | 0.0052 | 0.0071 | 0.0101 | 0.0133 | 90% |
| Co–Cl | 2.649 | 1 | 0.0056 | 0.0100 | 0.0177 | 0.0258 | 0.0382 | 0.0507 | 46% |
| Co–Cl | 2.710 | 1 | 0.0070 | 0.0152 | 0.0280 | 0.0413 | 0.0615 | 0.0817 | 29% |
| Cu–Cl | 2.217 | 1 | 0.0026 | 0.0029 | 0.0038 | 0.0050 | 0.0070 | 0.0092 | 96% |
| Cu–Cl | 2.234 | 1 | 0.0025 | 0.0026 | 0.0033 | 0.0043 | 0.0059 | 0.0077 | 90% |
| Cu–Cl | 2.257 | 1 | 0.0027 | 0.0029 | 0.0038 | 0.0051 | 0.0072 | 0.0093 | 87% |
| Cu–Cl | 2.260 | 1 | 0.0030 | 0.0034 | 0.0047 | 0.0063 | 0.0090 | 0.0118 | 86% |
| Cu–Cl | 2.282 | 1 | 0.0028 | 0.0031 | 0.0041 | 0.0055 | 0.0078 | 0.0102 | 86% |
| Cu–Cl | 2.287 | 1 | 0.0034 | 0.0043 | 0.0064 | 0.0089 | 0.0129 | 0.0170 | 85% |
| Cu–Cl | 2.289 | 1 | 0.0034 | 0.0042 | 0.0062 | 0.0086 | 0.0124 | 0.0163 | 89% |
| Cu–Cl | 2.290 | 1 | 0.0034 | 0.0045 | 0.0070 | 0.0097 | 0.0142 | 0.0186 | 86% |
| Cu–Cl | 2.292 | 1 | 0.0036 | 0.0044 | 0.0065 | 0.0091 | 0.0131 | 0.0172 | 87% |
| Cu–Cl | 2.294 | 1 | 0.0037 | 0.0049 | 0.0077 | 0.0109 | 0.0158 | 0.0209 | 84% |
| Cu–Cl | 2.312 | 1 | 0.0038 | 0.0049 | 0.0075 | 0.0106 | 0.0154 | 0.0203 | 82% |
| Cu–Cl | 2.321 | 1 | 0.0031 | 0.0035 | 0.0049 | 0.0066 | 0.0095 | 0.0124 | 83% |
| Cu–Cl | 2.327 | 1 | 0.0039 | 0.0051 | 0.0080 | 0.0113 | 0.0164 | 0.0217 | 92% |
| Cu–Cl | 2.329 | 1 | 0.0033 | 0.0039 | 0.0057 | 0.0079 | 0.0113 | 0.0148 | 79% |
| Cu–Cl | 2.331 | 1 | 0.0041 | 0.0060 | 0.0097 | 0.0139 | 0.0203 | 0.0269 | 79% |
| Cu–Cl | 2.333 | 1 | 0.0039 | 0.0052 | 0.0081 | 0.0115 | 0.0167 | 0.0220 | 77% |
| Cu–Cl | 2.338 | 1 | 0.0039 | 0.0053 | 0.0083 | 0.0118 | 0.0172 | 0.0228 | 77% |
| Cu–Cl | 2.352 | 1 | 0.0034 | 0.0042 | 0.0062 | 0.0087 | 0.0125 | 0.0165 | 77% |
| Cu–Cl | 2.354 | 1 | 0.0046 | 0.0079 | 0.0135 | 0.0196 | 0.0289 | 0.0383 | 71% |
| Cu–Cl | 2.355 | 1 | 0.0035 | 0.0045 | 0.0068 | 0.0096 | 0.0139 | 0.0183 | 77% |
| Cu–Cl | 2.370 | 1 | 0.0049 | 0.0089 | 0.0156 | 0.0227 | 0.0335 | 0.0445 | 70% |
| Cu–Cl | 2.374 | 1 | 0.0047 | 0.0078 | 0.0134 | 0.0194 | 0.0286 | 0.0379 | 79% |
| Cu–Cl | 2.384 | 1 | 0.0038 | 0.0047 | 0.0073 | 0.0102 | 0.0148 | 0.0195 | 75% |
| Cu–Cl | 2.386 | 1 | 0.0051 | 0.0084 | 0.0146 | 0.0211 | 0.0312 | 0.0414 | 72% |
| Cu–Cl | 2.390 | 1 | 0.0045 | 0.0065 | 0.0106 | 0.0152 | 0.0224 | 0.0296 | 90% |
| Cu–Cl | 2.398 | 1 | 0.0052 | 0.0083 | 0.0143 | 0.0207 | 0.0306 | 0.0406 | 89% |
| Cu–Cl | 2.410 | 1 | 0.0054 | 0.0092 | 0.0160 | 0.0234 | 0.0346 | 0.0458 | 61% |
| Cu–Cl | 2.412 | 1 | 0.0053 | 0.0083 | 0.0143 | 0.0207 | 0.0306 | 0.0405 | 76% |
| Cu–Cl | 2.416 | 1 | 0.0056 | 0.0101 | 0.0178 | 0.0261 | 0.0386 | 0.0512 | 74% |
| Cu–Cl | 2.439 | 1 | 0.0064 | 0.0119 | 0.0214 | 0.0313 | 0.0465 | 0.0618 | 64% |
| Cu–Cl | 2.449 | 1 | 0.0057 | 0.0104 | 0.0184 | 0.0269 | 0.0398 | 0.0529 | 65% |
| Cu–Cl | 2.453 | 1 | 0.0074 | 0.0186 | 0.0349 | 0.0517 | 0.0770 | 0.1024 | 47% |
| Cu–Cl | 2.512 | 1 | 0.0048 | 0.0068 | 0.0114 | 0.0164 | 0.0241 | 0.0319 | 71% |
| Cu–Cl | 2.579 | 1 | 0.0087 | 0.0203 | 0.0381 | 0.0565 | 0.0842 | 0.1120 | 35% |
| Cu–Cl | 2.664 | 1 | 0.0060 | 0.0104 | 0.0185 | 0.0270 | 0.0400 | 0.0531 | 53% |

Where a shell is narrow, a measurement sees its thermal σ² and the static variance of its lengths added together. By kind, and split at any gap of over 0.2 Å, these are:

| Pair | Contacts in the primitive cell | Mean length (Å) | Static variance (Å²) | Thermal σ² at 20 K (Å²) | At 300 K | Range of lengths (Å) | Range of σ² at 300 K |
| --- | --- | --- | --- | --- | --- | --- | --- |
| B–Cl | 6 | 1.734 | 0.0000 | 0.0023 | 0.0024 | 1.727 to 1.742 | 0.0024 to 0.0025 |
| Al–Cl | 12 | 2.147 | 0.0011 | 0.0024 | 0.0031 | 2.088 to 2.205 | 0.0025 to 0.0037 |
| P–Cl | 6 | 2.029 | 0.0011 | 0.0020 | 0.0025 | 1.999 to 2.096 | 0.0022 to 0.0031 |
| Cu–P | 1 | 2.165 | 0.0000 | 0.0022 | 0.0039 | 2.165 to 2.165 | 0.0039 to 0.0039 |
| Co–Cl from 2.22 Å | 8 | 2.331 | 0.0039 | 0.0029 | 0.0060 | 2.217 to 2.393 | 0.0033 to 0.0087 |
| Co–Cl from 2.65 Å | 2 | 2.679 | 0.0009 | 0.0063 | 0.0336 | 2.649 to 2.710 | 0.0258 to 0.0413 |
| Cu–Cl | 35 | 2.363 | 0.0084 | 0.0043 | 0.0164 | 2.217 to 2.664 | 0.0043 to 0.0565 |

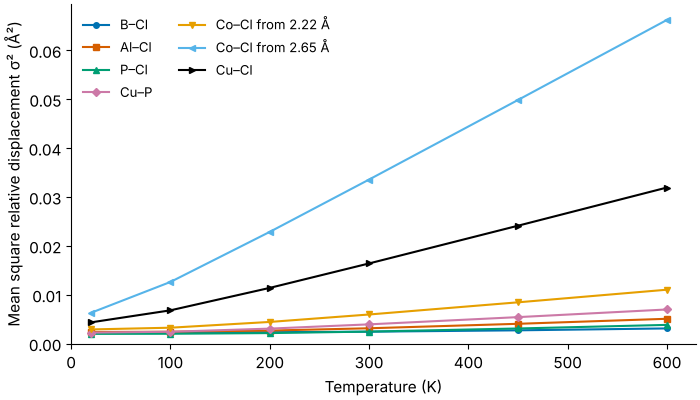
The mean σ² of each kind of near contact in S2779. A stiff bond has a small value that rises slowly.

#### Pair distribution

Every pair within 13.5 Å adds a Gaussian of variance σ² at its distance. With ρᵢⱼ(r) the pairs of two elements per Å and per atom, each counted from both of its atoms, ρ the atoms per Å³ and w an element's weight, G(r) = Σ wᵢ·wⱼ·ρᵢⱼ(r)/(⟨w⟩²·r) − 4πr·ρ. Here ρ = 1/24.462. For X-rays w is taken as the atomic number, and for neutrons it is the natural element's scattering length in pymatgen's table. At 300 K, in 1/Å²:

| r (Å) | X-rays | neutrons |
| --- | --- | --- |
| 1.20 | −0.62 | −0.62 |
| 1.30 | −0.67 | −0.67 |
| 1.40 | −0.72 | −0.72 |
| 1.50 | −0.77 | −0.77 |
| 1.60 | −0.81 | −0.80 |
| 1.70 | −0.67 | −0.27 |
| 1.80 | −0.82 | −0.62 |
| 1.90 | −0.93 | −0.93 |
| 2.00 | −0.38 | −0.43 |
| 2.10 | 0.28 | −0.06 |
| 2.20 | 1.44 | 0.58 |
| 2.30 | 1.92 | 0.83 |
| 2.40 | 1.11 | 0.26 |
| 2.50 | −0.13 | −0.52 |
| 2.60 | −0.78 | −0.96 |
| 2.70 | −1.05 | −1.16 |
| 2.80 | −1.18 | −1.25 |
| 2.90 | −1.09 | −1.06 |
| 3.00 | −0.65 | −0.38 |
| 3.10 | −0.44 | −0.12 |
| 3.20 | −0.19 | 0.18 |
| 3.30 | 0.16 | 0.59 |
| 3.40 | 0.70 | 1.25 |
| 3.50 | 1.11 | 1.78 |
| 3.60 | 1.11 | 1.73 |
| 3.70 | 0.91 | 1.31 |
| 3.80 | 0.75 | 0.92 |
| 3.90 | 0.63 | 0.61 |
| 4.00 | 0.51 | 0.33 |
| 4.10 | 0.39 | 0.09 |
| 4.20 | 0.26 | −0.10 |
| 4.30 | 0.08 | −0.25 |
| 4.40 | −0.14 | −0.38 |
| 4.50 | −0.34 | −0.47 |
| 4.60 | −0.48 | −0.57 |
| 4.70 | −0.57 | −0.69 |
| 4.80 | −0.57 | −0.75 |
| 4.90 | −0.48 | −0.70 |
| 5.00 | −0.32 | −0.57 |
| 5.10 | −0.13 | −0.40 |
| 5.20 | 0.08 | −0.24 |
| 5.30 | 0.22 | −0.13 |
| 5.40 | 0.28 | −0.07 |
| 5.50 | 0.27 | −0.03 |
| 5.60 | 0.24 | 0.03 |
| 5.70 | 0.21 | 0.09 |
| 5.80 | 0.20 | 0.18 |
| 5.90 | 0.23 | 0.29 |
| 6.00 | 0.27 | 0.39 |
| 6.10 | 0.28 | 0.42 |
| 6.20 | 0.24 | 0.39 |
| 6.30 | 0.16 | 0.31 |
| 6.40 | 0.09 | 0.23 |
| 6.50 | 0.04 | 0.18 |
| 6.60 | 0.05 | 0.18 |
| 6.70 | 0.11 | 0.24 |
| 6.80 | 0.23 | 0.33 |
| 6.90 | 0.35 | 0.42 |
| 7.00 | 0.43 | 0.45 |
| 7.10 | 0.43 | 0.40 |
| 7.20 | 0.37 | 0.29 |
| 7.30 | 0.25 | 0.13 |
| 7.40 | 0.12 | −0.03 |
| 7.50 | −0.04 | −0.19 |
| 7.60 | −0.20 | −0.33 |
| 7.70 | −0.36 | −0.46 |
| 7.80 | −0.50 | −0.57 |
| 7.90 | −0.59 | −0.64 |
| 8.00 | −0.64 | −0.68 |

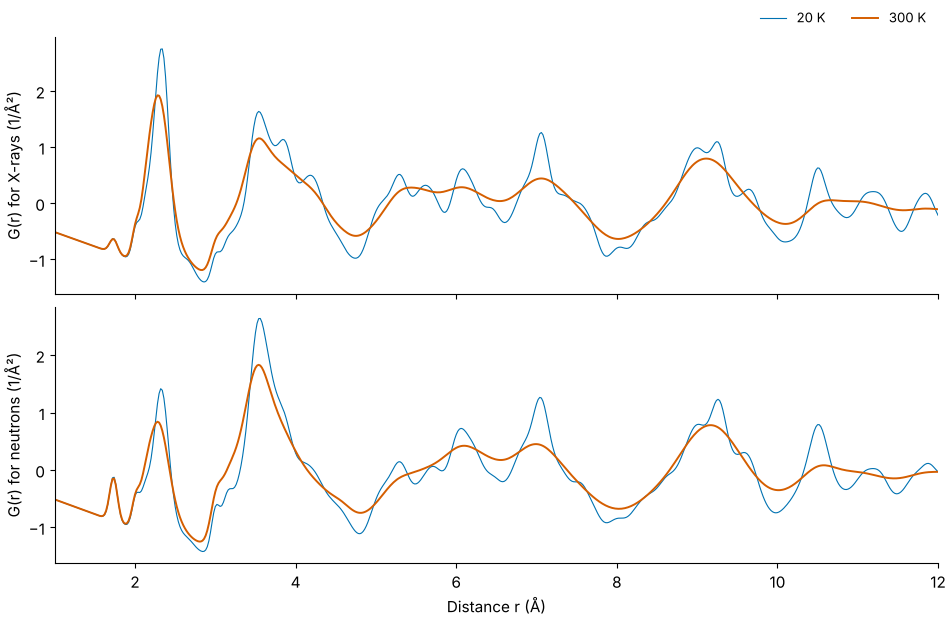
The reduced pair distribution function of S2779 at 20 and 300 K, weighted for X-rays and for neutrons. The peaks' widths come from harmonic vibration alone, with no instrument's blur.

#### Kinetic energies and isotopes

An atom's kinetic energy K is half of its share of every mode's energy, and its mean force constant is its mass times its mean square angular frequency. K exceeds the classical 3kT/2 by an amount that, when hot, goes as the force constant over the mass, so among one element's sites the stiffest draws the heavy isotopes most. Modes too soft to count elsewhere are given their classical energy here. For a nominal isotope one unit heavier than the element's mean mass m, whether or not it has one, ln β = (K/kT − 3/2)/(m + 1), to first order in the mass. For the first site below at 300 K that is (73.305/25.852 − 1.5)/(10.81 + 1) = 113.09×10⁻³. Between two phases at equilibrium the difference of their 1000 ln β is the vibrational part of the fractionation, per thousand. In the heaviest elements the nucleus's size matters more.

| Element | Atoms | Nearest neighbour (Å) | K at 20 K (meV) | K at 300 K | K at 600 K | Force constant (N/m) | 1000 ln β at 300 K | At 600 K |
| --- | --- | --- | --- | --- | --- | --- | --- | --- |
| B | 1 | 1.727 | 65.148 | 73.305 | 98.101 | 380 | 113.09 | 33.65 |
| B | 1 | 1.729 | 64.270 | 72.674 | 97.713 | 373 | 111.02 | 33.01 |
| Al | 1 | 2.111 | 34.030 | 50.314 | 83.707 | 269 | 15.95 | 4.25 |
| Al | 1 | 2.138 | 33.623 | 49.747 | 83.371 | 254 | 15.16 | 4.02 |
| Al | 1 | 2.088 | 34.511 | 50.541 | 83.837 | 275 | 16.26 | 4.34 |
| P | 1 | 2.022 | 31.240 | 49.052 | 83.020 | 274 | 12.43 | 3.31 |
| P | 1 | 1.999 | 37.006 | 52.304 | 84.844 | 368 | 16.36 | 4.41 |
| Cl | 1 | 2.282 | 16.738 | 41.711 | 79.051 | 85 | 3.11 | 0.79 |
| Cl | 1 | 2.043 | 16.983 | 42.583 | 79.551 | 114 | 4.04 | 1.06 |
| Cl | 1 | 1.999 | 17.675 | 43.078 | 79.831 | 131 | 4.56 | 1.21 |
| Cl | 1 | 2.096 | 16.228 | 42.205 | 79.335 | 101 | 3.64 | 0.94 |
| Cl | 1 | 2.331 | 16.719 | 41.627 | 79.005 | 82 | 3.02 | 0.77 |
| Cl | 1 | 1.727 | 16.747 | 43.699 | 80.287 | 161 | 5.22 | 1.45 |
| Cl | 1 | 1.742 | 17.018 | 43.478 | 80.138 | 151 | 4.99 | 1.37 |
| Cl | 1 | 2.125 | 16.476 | 42.254 | 79.371 | 104 | 3.69 | 0.96 |
| Cl | 1 | 2.150 | 15.459 | 41.820 | 79.134 | 90 | 3.23 | 0.84 |
| Cl | 1 | 2.022 | 16.260 | 42.724 | 79.640 | 120 | 4.19 | 1.11 |
| Cl | 1 | 2.004 | 17.167 | 42.996 | 79.788 | 128 | 4.48 | 1.18 |
| Cl | 1 | 2.257 | 16.393 | 41.543 | 78.963 | 80 | 2.93 | 0.75 |
| Cl | 1 | 2.292 | 16.410 | 41.677 | 79.036 | 84 | 3.08 | 0.79 |
| Cl | 1 | 2.172 | 16.212 | 42.104 | 79.279 | 98 | 3.53 | 0.91 |
| Cl | 1 | 2.115 | 14.936 | 41.871 | 79.175 | 93 | 3.28 | 0.86 |
| Cl | 1 | 2.138 | 15.954 | 42.062 | 79.265 | 97 | 3.48 | 0.91 |
| Cl | 1 | 2.292 | 16.954 | 41.547 | 78.961 | 79 | 2.94 | 0.75 |
| Cl | 1 | 2.008 | 16.607 | 42.803 | 79.684 | 122 | 4.27 | 1.13 |
| Cl | 1 | 2.190 | 16.665 | 42.108 | 79.275 | 98 | 3.53 | 0.91 |
| Cl | 1 | 2.217 | 15.809 | 41.925 | 79.174 | 92 | 3.34 | 0.86 |
| Cl | 1 | 2.234 | 15.944 | 41.589 | 78.990 | 81 | 2.98 | 0.76 |
| Cl | 1 | 1.729 | 17.786 | 43.781 | 80.322 | 162 | 5.31 | 1.47 |
| Cl | 1 | 2.155 | 17.060 | 42.255 | 79.358 | 103 | 3.69 | 0.96 |
| Cl | 1 | 2.352 | 16.960 | 41.688 | 79.037 | 84 | 3.09 | 0.79 |
| Cl | 1 | 2.088 | 14.914 | 42.167 | 79.347 | 103 | 3.60 | 0.95 |
| Cl | 1 | 2.111 | 15.887 | 42.111 | 79.301 | 100 | 3.54 | 0.93 |
| Cl | 1 | 1.740 | 17.230 | 43.564 | 80.186 | 154 | 5.08 | 1.40 |
| Cl | 1 | 2.141 | 16.406 | 42.048 | 79.251 | 97 | 3.47 | 0.90 |
| Cl | 1 | 2.321 | 17.802 | 42.021 | 79.210 | 94 | 3.44 | 0.88 |
| Cl | 1 | 2.217 | 16.926 | 42.028 | 79.222 | 94 | 3.45 | 0.88 |
| Cl | 1 | 1.736 | 16.857 | 43.535 | 80.179 | 154 | 5.05 | 1.39 |
| Cl | 1 | 2.205 | 16.928 | 42.082 | 79.256 | 97 | 3.51 | 0.90 |
| Cl | 1 | 2.287 | 17.665 | 41.863 | 79.126 | 89 | 3.27 | 0.83 |
| Cl | 1 | 2.172 | 14.810 | 41.743 | 79.092 | 87 | 3.15 | 0.82 |
| Cl | 1 | 1.733 | 16.352 | 43.562 | 80.204 | 155 | 5.08 | 1.40 |
| Cl | 1 | 2.260 | 17.940 | 41.849 | 79.116 | 88 | 3.26 | 0.83 |
| Co | 1 | 2.217 | 16.255 | 41.935 | 79.178 | 153 | 2.04 | 0.52 |
| Co | 1 | 2.357 | 13.949 | 40.883 | 78.626 | 101 | 1.36 | 0.35 |
| Cu | 1 | 2.331 | 8.268 | 39.591 | 77.966 | 41 | 0.49 | 0.12 |
| Cu | 1 | 2.290 | 8.267 | 39.698 | 78.023 | 47 | 0.55 | 0.14 |
| Cu | 1 | 2.289 | 8.674 | 39.709 | 78.027 | 48 | 0.56 | 0.14 |
| Cu | 1 | 2.312 | 8.062 | 39.574 | 77.958 | 41 | 0.48 | 0.12 |
| Cu | 1 | 2.287 | 8.375 | 39.646 | 77.995 | 44 | 0.52 | 0.13 |
| Cu | 1 | 2.257 | 13.822 | 40.993 | 78.685 | 114 | 1.33 | 0.34 |
| Cu | 1 | 2.234 | 14.058 | 41.013 | 78.695 | 115 | 1.34 | 0.34 |
| Cu | 1 | 2.165 | 11.501 | 40.523 | 78.449 | 91 | 1.05 | 0.27 |
| Cu | 1 | 2.260 | 8.620 | 39.710 | 78.028 | 48 | 0.56 | 0.14 |

### Limits

As a test, six supercells were drawn from the harmonic phonons' own distribution of displacements, with zero-point motion. This is the rms force that the harmonic constants miss in them, as a share of the whole, at the first of 100, 300 and 600 K where it passes 40%. A large share need not shift an element's mean frequency much.

| T (K) | All atoms of S2779 | B | Al | P | Cl | Co | Cu |
| --- | --- | --- | --- | --- | --- | --- | --- |
| 100 | 35% | 25% | 19% | 22% | 42% | 25% | 36% |
| 300 | 59% | 44% | 35% | 48% | 65% | 47% | 60% |

The motion is harmonic, so the peaks are symmetric. These values have no error bar of their own. With the force constants interpolated between the supercell's own wave vectors, S2779 has imaginary modes down to 0.29i THz, which are left out of any sum that meets them. At q = (1/8, 1/8, 3/8) in the conventional cell's reciprocal axes, interpolation gives 0.29i THz, and a supercell that holds that wave vector gives 0.22 THz. So that mode is an artefact of the interpolation. The potential has no spins, so magnetic order, its heat capacity and its coupling to the lattice are left out. In S2779 59% of the rms force at 300 K isn't harmonic, so its values at that temperature and above are rough. For Cl in S2779 42% of the rms force isn't harmonic at 100 K, so that element's motion is rough from there. No separate long-range electric term is added to the phonons, so the splitting of longitudinal from transverse optical modes is missing at Γ and rough near it. Neutrons are strongly absorbed by natural B, and that absorption is left out.
